# Simulated properties of TaVCu18As3PO24, polymorph S51 (part 4 of 4)

The nominal charges in TaVCu18As3PO24 are Ta +5, V +5, Cu +1, As +5, P +5 and O -2. A structure search gave the polymorphs and their orderings their names. “The learned potential” is the interatomic potential of that search. PET-MAD and PET-OMat are open learned potentials, and are named wherever they're used. These logs supplement a report on the compound, whose other calculations supply the inputs that aren't derived here.

S51, an ordered state, as partly relaxed in r²SCAN+rVV10 with no U, in fractional coordinates:
P1; a 8.217, b 8.260, c 9.590, α 105.4, β 104.4, γ 109.4
Ta 0.857 0.165 0.504
V 0.169 0.858 0.010
Cu 0.426 0.055 0.845
Cu 0.728 0.758 0.350
Cu 0.602 0.970 0.675
Cu 0.294 0.261 0.164
Cu 0.017 0.017 0.769
Cu 0.350 0.683 0.260
Cu 0.766 0.736 0.857
Cu 0.054 0.421 0.336
Cu 0.939 0.644 0.683
Cu 0.632 0.936 0.175
Cu 0.340 0.672 0.755
Cu 0.664 0.340 0.244
Cu 0.088 0.392 0.836
Cu 0.381 0.084 0.335
Cu 0.262 0.289 0.656
Cu 0.969 0.596 0.169
Cu 0.683 0.359 0.765
Cu 0.010 0.007 0.246
As 0.499 0.520 0.005
As 0.523 0.505 0.508
As 0.187 0.829 0.509
P 0.837 0.191 0.005
O 0.786 0.946 0.541
O 0.736 0.576 0.495
O 0.237 0.065 0.980
O 0.572 0.731 0.991
O 0.288 0.449 0.021
O 0.539 0.664 0.675
O 0.659 0.535 0.168
O 0.365 0.489 0.343
O 0.121 0.619 0.527
O 0.074 0.218 0.460
O 0.483 0.360 0.840
O 0.645 0.126 0.019
O 0.825 0.045 0.857
O 0.865 0.346 0.677
O 0.984 0.206 0.150
O 0.680 0.162 0.333
O 0.451 0.292 0.521
O 0.397 0.902 0.490
O 0.898 0.382 0.989
O 0.960 0.800 0.044
O 0.159 0.690 0.846
O 0.202 0.992 0.672
O 0.333 0.862 0.171
O 0.024 0.810 0.347
Ta has 4 O at 1.86–1.89 Å; V has 4 O at 1.75–1.77 Å; Cu has 2 to 4 O at 1.88–2.30 Å (uncounted ones from 2.28); As has 4 O at 1.70–1.73 Å; P has 4 O at 1.54–1.56 Å.
By those neighbours, no two Ta share an anion; no two V share an anion; the Cu polyhedra share corners and edges with one another and form chains; no two As share an anion; no two P share an anion. All the bonds between cations and anions together form a three-dimensional network.

A calculation below may use another cell or other axes, or relax the structure again.

## Optical transitions of the defects in polymorph S51 of TaVCu₁₈As₃PO₂₄

Light moves an electron faster than the atoms can follow. So a defect absorbs at its level's distance from a band plus the energy by which its new charge then relaxes, and emits at that distance less the relaxation of its old one. Each of those relaxation energies needs one charge calculated with the atoms where the other charge had left them.

The supercell of 96 atoms, the settings of VASP's r²SCAN+rVV10, the formation energy and the crystal's chemical potentials are those of the native point defects. There the perfect cell's energy was −991.6227 eV, and HSE06's band edges gave E_v = 4.384 eV and a gap of 1.59 eV.

In such a cell the atoms screen the old charge q′, and only the electrons screen the new one, q. A unit charge's images cost 0.2724 eV with the electronic permittivity (as DFT gave it for the dielectric response, with principal values of 6.87, 7.15 and 7.80) and 0.1631 eV with the static one, so the relaxed atoms hold a charge p = −q′(1 − 0.1631/0.2724). After Gake, Kumagai, Freysoldt and Oba, the correction is then the old charge's own, less 0.2724(q′ + p)², plus 0.2724(q + p)², less (q + p)C + (q − q′)C′. C is the constant by which the sudden change of potential at the far atoms differs from a point charge's, and C′ is the old charge's such constant, from its table. That point charge is put on the atom with the largest share of the orbital, if that is over a quarter, and otherwise on the defect. A transition's error bar has those two constants' scatter and the two states' change with k. Levels in the gap were taken with common defects first. The list needn't be complete, and some of its defects may be rare.

### The O interstitial (0/−1)

Among the native defects, the two relaxed states gave these values.

| State | E_defect − E_perfect (eV) | Far atoms' constant (V) | E_corr (eV) | E_f against the pure elements, at E_F = 0 (eV) |
|---|---|---|---|---|
| O interstitial at 0 | −7.544 | 0.000 | 0.000 | −1.87 |
| O interstitial at −1 | −2.052 | −0.080 | 0.083 | −0.68 |

At charge 0, with the atoms of charge −1, VASP ended with these iterations and levels, in eV.

```
       N       E                     dE             d eps       ncg     rms          rms(c)
...
DAV:  25    -0.998977929828E+03   -0.85206E-03   -0.10238E-02  2656   0.848E-01    0.547E-01
DAV:  26    -0.998978873606E+03   -0.94378E-03   -0.52667E-03  2256   0.577E-01    0.588E-01
DAV:  27    -0.998978857702E+03    0.15904E-04   -0.21643E-03  1800   0.504E-01    0.475E-01
DAV:  28    -0.998978939390E+03   -0.81687E-04   -0.22140E-03  1744   0.530E-01    0.311E-01
DAV:  29    -0.998979451455E+03   -0.51206E-03   -0.41819E-03  2160   0.501E-01    0.167E-01
DAV:  30    -0.998979605910E+03   -0.15446E-03   -0.11064E-03  1424   0.139E-01
   1 F= -.99897961E+03 E0= -.99897900E+03  d E =-.121801E-02  mag=     0.0000

  free  energy   TOTEN  =      -998.97960591 eV
  energy  without entropy=     -998.97838790  energy(sigma->0) =     -998.97899690

 spin component 1
 k-point     1 :       0.2300   -0.2300    0.2500
  band No.  band energies     occupation
    382       5.0392      1.00000
    383       5.0705      1.00000
    384       5.0840      1.00000
    385       5.1814      1.00000
    386       5.1942      1.00000
    387       5.2367      0.99888
    388       5.3231      0.00112
    389       6.0238      0.00000
    390       6.1925      0.00000
    391       6.3403      0.00000
    392       6.4686      0.00000
    393       6.4778      0.00000
 spin component 2
 k-point     1 :       0.2300   -0.2300    0.2500
  band No.  band energies     occupation
    382       5.0589      1.00000
    383       5.0880      1.00000
    384       5.0977      1.00000
    385       5.1937      1.00000
    386       5.2050      1.00000
    387       5.2588      0.98432
    388       5.3197      0.01568
    389       6.0307      0.00000
    390       6.1856      0.00000
    391       6.3322      0.00000
    392       6.4648      0.00000
    393       6.4705      0.00000
```

This single point took 5 min of wall time on 16 CPU cores. Its potentials at the atoms were these, and are compared with those of the old charge's relaxed cell. Its atoms are O 1 to 49, P 50 to 51, V 52 to 53, Cu 54 to 89, As 90 to 95 and Ta 96 to 97.

```
       1 -74.4053       2 -75.5436       3 -75.1075       4 -75.1568       5 -75.1725
       6 -75.4520       7 -75.3140       8 -75.3569       9 -75.1043      10 -74.7915
      11 -75.5053      12 -74.9292      13 -75.3185      14 -75.0827      15 -75.1703
      16 -75.1129      17 -75.0974      18 -75.1014      19 -75.0934      20 -74.9696
      21 -75.0382      22 -75.2628      23 -75.0273      24 -75.2508      25 -74.8704
      26 -74.9867      27 -74.9407      28 -75.1688      29 -75.2519      30 -75.3776
      31 -75.6015      32 -75.3877      33 -75.1117      34 -74.8284      35 -75.4601
      36 -75.6037      37 -74.9663      38 -74.7033      39 -75.2662      40 -74.4835
      41 -74.9703      42 -75.1083      43 -74.8650      44 -74.9647      45 -75.1180
      46 -75.1758      47 -75.0139      48 -75.2612      49 -74.3676      50 -89.0237
      51 -89.3494      52 -54.4632      53 -54.4391      54 -70.6398      55 -71.4161
      56 -70.3921      57 -70.7579      58 -70.7491      59 -70.0426      60 -70.6786
      61 -70.3745      62 -70.7733      63 -71.8853      64 -70.4311      65 -70.3525
      66 -70.7474      67 -70.7909      68 -70.5490      69 -70.4931      70 -70.3542
      71 -70.1644      72 -70.4180      73 -70.7314      74 -70.4010      75 -70.7357
      76 -70.2962      77 -70.3794      78 -70.6745      79 -70.4897      80 -70.7100
      81 -70.7341      82 -70.4215      83 -70.5064      84 -70.7201      85 -70.6960
      86 -70.7443      87 -70.4604      88 -70.3341      89 -70.2926      90 -56.7423
      91 -56.8012      92 -56.5857      93 -56.7890      94 -56.6476      95 -56.5746
      96 -44.4483      97 -44.5324
```

Here p = 0.401, and C = 0.062 V with a scatter of 0.046 V, so the correction is 0.083 − 0.2724 × (−0.599)² + 0.2724 × (0.401)² − (0.401)(0.062) − (+1)(−0.080) = +0.084 eV. Charge 0 then relaxes by (−998.9790 + (0.084)) − (−999.1668 + (0.000)) = 0.27 eV.

At charge −1, with the atoms of charge 0, VASP ended with these iterations and levels, in eV.

```
       N       E                     dE             d eps       ncg     rms          rms(c)
...
DAV:  18    -0.993485979611E+03   -0.42018E-03   -0.12999E-01  2352   0.302E+00    0.700E-01
DAV:  19    -0.993485543608E+03    0.43600E-03   -0.44156E-02  2488   0.180E+00    0.394E-01
DAV:  20    -0.993485502601E+03    0.41007E-04   -0.20916E-02  2704   0.950E-01    0.271E-01
DAV:  21    -0.993485356203E+03    0.14640E-03   -0.77808E-03  2488   0.671E-01    0.175E-01
DAV:  22    -0.993485293640E+03    0.62564E-04   -0.30390E-03  1888   0.407E-01    0.106E-01
DAV:  23    -0.993485295044E+03   -0.14043E-05   -0.12164E-03  1352   0.233E-01
   1 F= -.99348530E+03 E0= -.99348530E+03  d E =-.854095E-12  mag=     1.0000

  free  energy   TOTEN  =      -993.48529504 eV
  energy  without entropy=     -993.48529504  energy(sigma->0) =     -993.48529504

 spin component 1
 k-point     1 :       0.2300   -0.2300    0.2500
  band No.  band energies     occupation
    383       5.0840      1.00000
    384       5.1221      1.00000
    385       5.1686      1.00000
    386       5.2048      1.00000
    387       5.2887      1.00000
    388       5.5887      1.00000
    389       5.9975      0.00000
    390       6.1903      0.00000
    391       6.3679      0.00000
    392       6.4213      0.00000
    393       6.5486      0.00000
    394       6.6071      0.00000
 spin component 2
 k-point     1 :       0.2300   -0.2300    0.2500
  band No.  band energies     occupation
    382       5.0891      1.00000
    383       5.1335      1.00000
    384       5.1761      1.00000
    385       5.2062      1.00000
    386       5.3694      1.00000
    387       5.8077      1.00000
    388       6.0011      0.00000
    389       6.1738      0.00000
    390       6.3345      0.00000
    391       6.4065      0.00000
    392       6.5121      0.00000
    393       6.5787      0.00000
```

This single point took 7 min of wall time on 16 CPU cores. Its potentials at the atoms were these, and are compared with those of the old charge's relaxed cell. Its atoms are O 1 to 49, P 50 to 51, V 52 to 53, Cu 54 to 89, As 90 to 95 and Ta 96 to 97.

```
       1 -73.8212       2 -75.2870       3 -75.0067       4 -75.2888       5 -75.1700
       6 -75.4872       7 -75.1720       8 -75.3576       9 -75.1782      10 -74.6786
      11 -75.5903      12 -75.0633      13 -75.3932      14 -75.2005      15 -75.2971
      16 -75.2713      17 -75.1532      18 -75.1564      19 -75.1423      20 -75.0267
      21 -75.0960      22 -75.4142      23 -74.8996      24 -75.3565      25 -75.0149
      26 -75.0928      27 -75.0028      28 -74.8694      29 -75.2714      30 -75.4748
      31 -75.7084      32 -75.5051      33 -75.1380      34 -74.9708      35 -75.3699
      36 -75.3493      37 -74.9934      38 -74.6369      39 -75.2443      40 -74.0332
      41 -75.0878      42 -75.1278      43 -74.9722      44 -74.9548      45 -75.0494
      46 -75.1243      47 -75.0994      48 -75.1518      49 -73.6229      50 -89.1455
      51 -89.3469      52 -54.3671      53 -54.4732      54 -70.6230      55 -70.4681
      56 -70.3703      57 -70.8229      58 -70.2379      59 -70.0431      60 -70.6836
      61 -70.3713      62 -70.6738      63 -70.6896      64 -70.4585      65 -70.3656
      66 -70.5873      67 -70.8388      68 -70.5504      69 -70.4966      70 -70.4034
      71 -70.1344      72 -70.4789      73 -70.8873      74 -70.4416      75 -70.7112
      76 -70.3712      77 -70.4476      78 -70.6713      79 -70.5327      80 -70.7657
      81 -70.8782      82 -70.3781      83 -70.4074      84 -70.7931      85 -70.6657
      86 -70.8079      87 -70.5363      88 -70.2974      89 -70.3496      90 -56.5997
      91 -56.7906      92 -56.6954      93 -56.8922      94 -56.7618      95 -56.5622
      96 -44.5883      97 -44.2443
```

Here p = 0.000, and C = −0.050 V with a scatter of 0.048 V, so the correction is 0.000 − 0.2724 × (0.000)² + 0.2724 × (−1.000)² − (−1.000)(−0.050) − (−1)(0.000) = +0.223 eV. Charge −1 then relaxes by (−993.4853 + (0.223)) − (−993.6752 + (0.083)) = 0.33 eV.

The level is the difference of the two formation energies, −0.68 − (−1.87) = 1.19 eV above the valence band. Between the two relaxed structures the atoms move by ΔQ = √(Σ m Δr²) = 2.51 amu^½ Å, and the furthest by 0.13 Å. ΔQ counts only the supercell's atoms, so the frequency takes the relaxation energies E′ before any correction, 0.188 eV at charge 0 and 0.190 eV at −1. Taking that one coordinate as harmonic, ħω = ħ√(2E′)/ΔQ is then 15.8 and 15.9 meV. The Huang–Rhys factors, the corrected energies over those, are 17.2 and 20.8. An emission band's width is √(8 ln 2) S_g ħω_g √(coth(ħω_e/2kT)/S_e), where g is the state that it ends in and e the one that it starts from.

| The carrier comes from or goes to the | Zero-phonon line (eV) | Absorption (eV) | Emission (eV) | Width at 300 K (eV) |
|---|---|---|---|---|
| conduction band | 1.59 − 1.19 = 0.40 | 0.40 + 0.27 = 0.67 ± 0.10 | 0.40 − 0.33 = 0.07 ± 0.05 | 0.34 |
| valence band | 1.19 | 1.19 + 0.33 = 1.52 ± 0.05 | 1.19 − 0.27 = 0.92 ± 0.10 | 0.26 |

### The As-on-Cu antisite (+1/0)

Among the native defects, the two relaxed states gave these values.

| State | E_defect − E_perfect (eV) | Far atoms' constant (V) | E_corr (eV) | E_f against the pure elements, at E_F = 0 (eV) |
|---|---|---|---|---|
| As-on-Cu antisite at +1 | −8.442 | −0.018 | 0.182 | 0.19 |
| As-on-Cu antisite at 0 | −3.111 | 0.000 | 0.000 | 0.95 |

At charge +1, with the atoms of charge 0, VASP ended with these iterations and levels, in eV.

```
       N       E                     dE             d eps       ncg     rms          rms(c)
...
DAV:  22    -0.999970429322E+03    0.13342E-02   -0.21005E-02  2616   0.105E+00    0.440E-01
DAV:  23    -0.999970539112E+03   -0.10979E-03   -0.11986E-02  2296   0.823E-01    0.374E-01
DAV:  24    -0.999970508012E+03    0.31101E-04   -0.67809E-03  2008   0.612E-01    0.246E-01
DAV:  25    -0.999970267864E+03    0.24015E-03   -0.15102E-03  1448   0.364E-01    0.161E-01
DAV:  26    -0.999970245221E+03    0.22643E-04   -0.25977E-03  1944   0.303E-01    0.834E-02
DAV:  27    -0.999970294838E+03   -0.49617E-04   -0.10017E-03  1216   0.185E-01
   1 F= -.99997029E+03 E0= -.99996804E+03  d E =-.451002E-02  mag=     1.0000

  free  energy   TOTEN  =      -999.97029484 eV
  energy  without entropy=     -999.96578482  energy(sigma->0) =     -999.96803983

 spin component 1
 k-point     1 :       0.2300   -0.2300    0.2500
  band No.  band energies     occupation
    376       4.9481      1.00000
    377       4.9914      1.00000
    378       5.0099      1.00000
    379       5.0334      1.00000
    380       5.0685      1.00000
    381       5.0700      1.00000
    382       5.9472      0.00000
    383       6.1164      0.00000
    384       6.2160      0.00000
    385       6.2973      0.00000
    386       6.4468      0.00000
    387       6.5040      0.00000
 spin component 2
 k-point     1 :       0.2300   -0.2300    0.2500
  band No.  band energies     occupation
    375       4.9940      1.00000
    376       5.0358      1.00000
    377       5.0682      1.00000
    378       5.1172      1.00000
    379       5.1322      0.99997
    380       5.1702      0.91224
    381       5.2085      0.08779
    382       5.9604      0.00000
    383       6.0991      0.00000
    384       6.2147      0.00000
    385       6.2827      0.00000
    386       6.4474      0.00000
```

This single point took 4 min of wall time on 16 CPU cores. Its potentials at the atoms were these, and are compared with those of the old charge's relaxed cell. Its atoms are O 1 to 48, P 49 to 50, V 51 to 52, Cu 53 to 87, As 88 to 94 and Ta 95 to 96.

```
       1 -74.7885       2 -75.0210       3 -74.8949       4 -75.4248       5 -75.1251
       6 -75.1776       7 -75.4926       8 -75.4420       9 -75.6642      10 -74.8304
      11 -75.2923      12 -74.8896      13 -75.3622      14 -75.0837      15 -75.1185
      16 -75.0875      17 -74.9863      18 -75.1064      19 -74.9065      20 -75.2550
      21 -75.4366      22 -75.2477      23 -75.0378      24 -75.2908      25 -74.8030
      26 -75.0246      27 -75.0977      28 -75.2459      29 -75.1238      30 -75.3916
      31 -75.5193      32 -75.4400      33 -75.1283      34 -74.9028      35 -75.3788
      36 -74.9491      37 -75.3629      38 -75.0478      39 -75.0668      40 -75.0724
      41 -74.9838      42 -75.0692      43 -75.0017      44 -74.9356      45 -74.9836
      46 -75.2201      47 -75.2414      48 -75.2086      49 -89.1164      50 -89.1018
      51 -54.4702      52 -54.6259      53 -70.6115      54 -70.7198      55 -70.4807
      56 -70.8448      57 -70.3711      58 -70.4155      59 -70.7763      60 -70.4395
      61 -70.6420      62 -70.7358      63 -70.4605      64 -70.8330      65 -70.7745
      66 -70.8346      67 -70.6617      68 -70.2934      69 -70.6675      70 -70.6530
      71 -70.7539      72 -70.6125      73 -70.6385      74 -70.3741      75 -70.4954
      76 -70.7867      77 -70.5735      78 -70.8086      79 -70.8004      80 -70.4190
      81 -70.3012      82 -70.7553      83 -70.6392      84 -70.6304      85 -70.4938
      86 -70.3689      87 -70.4177      88 -55.3262      89 -56.7071      90 -56.5987
      91 -56.6977      92 -56.7408      93 -56.6443      94 -56.5543      95 -44.4480
      96 -44.4377
```

Here p = 0.000, and C = 0.108 V with a scatter of 0.079 V, so the correction is 0.000 − 0.2724 × (0.000)² + 0.2724 × (1.000)² − (1.000)(0.108) − (+1)(0.000) = +0.164 eV. Charge +1 then relaxes by (−999.9680 + (0.164)) − (−1000.0651 + (0.182)) = 0.08 eV. At these atoms the hole is spread widely enough to count as a band's, so the defect's own relaxation energy may be larger than this.

At charge 0, with the atoms of charge +1, VASP ended with these iterations and levels, in eV.

```
       N       E                     dE             d eps       ncg     rms          rms(c)
...
DAV:   8    -0.994528619388E+03   -0.36349E-02   -0.85112E-02  1168   0.251E+00    0.637E-01
DAV:   9    -0.994528032390E+03    0.58700E-03   -0.32894E-02  1160   0.131E+00    0.314E-01
DAV:  10    -0.994527579313E+03    0.45308E-03   -0.10272E-02  1328   0.845E-01    0.178E-01
DAV:  11    -0.994527601957E+03   -0.22644E-04   -0.44991E-03  1136   0.521E-01    0.152E-01
DAV:  12    -0.994527473155E+03    0.12880E-03   -0.19918E-03   768   0.411E-01    0.581E-02
DAV:  13    -0.994527545329E+03   -0.72174E-04   -0.85681E-04   648   0.235E-01
   1 F= -.99452755E+03 E0= -.99452755E+03  d E =-.678360E-19

  free  energy   TOTEN  =      -994.52754533 eV
  energy  without entropy=     -994.52754533  energy(sigma->0) =     -994.52754533

 k-point     1 :       0.2300   -0.2300    0.2500
  band No.  band energies     occupation
    376       5.0795      2.00000
    377       5.1214      2.00000
    378       5.1580      2.00000
    379       5.1920      2.00000
    380       5.2711      2.00000
    381       5.6568      2.00000
    382       5.9848      0.00000
    383       6.2179      0.00000
    384       6.2633      0.00000
    385       6.3655      0.00000
    386       6.4367      0.00000
    387       6.5316      0.00000
```

This single point took 2 min of wall time on 16 CPU cores. Its potentials at the atoms were these, and are compared with those of the old charge's relaxed cell. Its atoms are O 1 to 48, P 49 to 50, V 51 to 52, Cu 53 to 87, As 88 to 94 and Ta 95 to 96.

```
       1 -74.7895       2 -75.0131       3 -74.9473       4 -75.3653       5 -75.2056
       6 -75.1279       7 -75.4998       8 -75.4667       9 -75.6675      10 -74.7401
      11 -75.3080      12 -74.7177      13 -75.3769      14 -75.1253      15 -75.0997
      16 -75.0958      17 -74.9431      18 -75.1337      19 -75.0242      20 -75.1271
      21 -75.2956      22 -75.2330      23 -75.1064      24 -75.4230      25 -74.8520
      26 -75.1018      27 -74.9850      28 -75.2607      29 -75.1049      30 -75.4630
      31 -75.6394      32 -75.5002      33 -75.1317      34 -74.9407      35 -75.4595
      36 -74.9986      37 -75.2536      38 -75.0347      39 -75.1315      40 -75.1103
      41 -75.0785      42 -75.0681      43 -74.9273      44 -74.9881      45 -75.0457
      46 -75.2375      47 -75.1414      48 -75.2085      49 -89.0538      50 -89.1899
      51 -54.4914      52 -54.4490      53 -70.4167      54 -70.7219      55 -70.2439
      56 -70.7706      57 -70.2838      58 -70.4625      59 -70.7892      60 -70.4491
      61 -70.6711      62 -70.7434      63 -70.1970      64 -70.5108      65 -70.7205
      66 -70.2485      67 -70.4805      68 -70.2749      69 -70.3548      70 -70.0982
      71 -70.7810      72 -70.4228      73 -70.7124      74 -70.3330      75 -70.4520
      76 -70.7641      77 -70.4614      78 -70.7559      79 -70.8107      80 -70.4106
      81 -70.3591      82 -70.8404      83 -70.7161      84 -70.7265      85 -70.5910
      86 -70.3407      87 -70.3425      88 -54.7884      89 -56.7699      90 -56.5978
      91 -56.7591      92 -56.7776      93 -56.7408      94 -56.5823      95 -44.4850
      96 -44.4031
```

Here p = −0.401, and C = −0.080 V with a scatter of 0.116 V, so the correction is 0.182 − 0.2724 × (0.599)² + 0.2724 × (−0.401)² − (−0.401)(−0.080) − (−1)(−0.018) = +0.077 eV. Charge 0 then relaxes by (−994.5276 + (0.077)) − (−994.7339 + (0.000)) = 0.28 eV.

The level is the difference of the two formation energies, 0.95 − (0.19) = 0.77 eV above the valence band. A carrier spread out at the other charge's atoms, so the marked energies may be only bounds, with no band shape.

| The carrier comes from or goes to the | Zero-phonon line (eV) | Absorption (eV) | Emission (eV) | Width at 300 K (eV) |
|---|---|---|---|---|
| conduction band | 1.59 − 0.77 = 0.82 | 0.82 + 0.08 = 0.90 ± 0.08 or more | 0.82 − 0.28 = 0.54 ± 0.08 |  |
| valence band | 0.77 | 0.77 + 0.28 = 1.05 ± 0.08 | 0.77 − 0.08 = 0.69 ± 0.08 or less |  |

### The Ta vacancy (−3/−4)

Among the native defects, the two relaxed states gave these values.

| State | E_defect − E_perfect (eV) | Far atoms' constant (V) | E_corr (eV) | E_f against the pure elements, at E_F = 0 (eV) |
|---|---|---|---|---|
| Ta vacancy at −3 | 71.214 | 0.131 | 1.862 | 11.51 |
| Ta vacancy at −4 | 75.854 | 0.038 | 2.764 | 12.67 |

At charge −3, with the atoms of charge −4, VASP ended with these iterations and levels, in eV.

```
       N       E                     dE             d eps       ncg     rms          rms(c)
...
DAV:  18    -0.920823562018E+03   -0.47761E-02   -0.71930E-02  2736   0.231E+00    0.695E-01
DAV:  19    -0.920823136615E+03    0.42540E-03   -0.29862E-02  2280   0.157E+00    0.338E-01
DAV:  20    -0.920823048092E+03    0.88523E-04   -0.92196E-03  2152   0.750E-01    0.227E-01
DAV:  21    -0.920823001786E+03    0.46306E-04   -0.58409E-03  2352   0.524E-01    0.157E-01
DAV:  22    -0.920823031980E+03   -0.30194E-04   -0.26112E-03  1752   0.418E-01    0.104E-01
DAV:  23    -0.920823050482E+03   -0.18502E-04   -0.13115E-03  1528   0.273E-01
   1 F= -.92082305E+03 E0= -.92082274E+03  d E =-.622577E-03  mag=     2.0000

  free  energy   TOTEN  =      -920.82305048 eV
  energy  without entropy=     -920.82242791  energy(sigma->0) =     -920.82273919

 spin component 1
 k-point     1 :       0.2300   -0.2300    0.2500
  band No.  band energies     occupation
    376       4.6580      1.00000
    377       4.7133      1.00000
    378       4.7311      1.00000
    379       4.7722      1.00000
    380       4.7968      1.00000
    381       4.8421      1.00000
    382       5.7479      0.00000
    383       5.9406      0.00000
    384       6.0385      0.00000
    385       6.1469      0.00000
    386       6.1742      0.00000
    387       6.3063      0.00000
 spin component 2
 k-point     1 :       0.2300   -0.2300    0.2500
  band No.  band energies     occupation
    374       4.7012      1.00000
    375       4.7300      1.00000
    376       4.7887      1.00000
    377       4.8440      1.00000
    378       4.8931      1.00000
    379       4.9219      0.99197
    380       4.9900      0.00804
    381       5.1292      0.00000
    382       5.7906      0.00000
    383       5.9336      0.00000
    384       6.0352      0.00000
    385       6.1389      0.00000
```

This single point took 6 min of wall time on 16 CPU cores. Its potentials at the atoms were these, and are compared with those of the old charge's relaxed cell. Its atoms are O 1 to 48, P 49 to 50, V 51 to 52, Cu 53 to 88, As 89 to 94 and Ta 95.

```
       1 -75.1859       2 -75.2991       3 -75.1734       4 -75.5331       5 -75.4858
       6 -75.8052       7 -76.0135       8 -75.8641       9 -75.5048      10 -75.3454
      11 -75.7300      12 -75.2453      13 -74.8761      14 -74.3928      15 -74.6493
      16 -74.5229      17 -75.3112      18 -75.4307      19 -75.0319      20 -75.3525
      21 -75.4520      22 -75.7677      23 -75.4536      24 -75.2571      25 -74.1133
      26 -74.7839      27 -75.0870      28 -75.5968      29 -75.2047      30 -75.1842
      31 -75.1540      32 -74.9219      33 -75.2526      34 -74.6064      35 -75.8498
      36 -75.0807      37 -75.7199      38 -75.3921      39 -75.3331      40 -75.4964
      41 -74.9771      42 -74.6548      43 -75.2468      44 -75.3704      45 -75.2454
      46 -75.6278      47 -75.3164      48 -75.4272      49 -89.2979      50 -89.2045
      51 -54.7795      52 -54.8330      53 -70.6078      54 -71.1204      55 -70.9035
      56 -71.2264      57 -70.8755      58 -70.8915      59 -71.1115      60 -70.9539
      61 -71.0236      62 -71.0860      63 -70.8890      64 -71.2004      65 -71.2138
      66 -71.0530      67 -71.1697      68 -70.5604      69 -70.9656      70 -70.8066
      71 -70.9663      72 -71.5489      73 -71.0151      74 -70.8826      75 -70.7137
      76 -70.9684      77 -70.9009      78 -71.4138      79 -71.0296      80 -71.2411
      81 -70.6456      82 -70.6272      83 -70.9492      84 -71.0392      85 -71.0139
      86 -70.7987      87 -70.6137      88 -70.9534      89 -57.2099      90 -57.1219
      91 -56.9791      92 -56.9069      93 -56.5872      94 -56.7530      95 -44.8529
```

Here p = 1.605, and C = 0.060 V with a scatter of 0.031 V, so the correction is 2.764 − 0.2724 × (−2.395)² + 0.2724 × (−1.395)² − (−1.395)(0.060) − (+1)(0.038) = +1.776 eV. Charge −3 then relaxes by (−920.8227 + (1.776)) − (−920.4089 + (1.862)) = −0.50 eV. At these atoms the hole is spread widely enough to count as a band's, so the defect's own relaxation energy may be larger than this.

At charge −4, with the atoms of charge −3, VASP ended with these iterations and levels, in eV.

```
       N       E                     dE             d eps       ncg     rms          rms(c)
...
DAV:  21    -0.914887411968E+03    0.14212E-03   -0.67191E-02  2896   0.226E+00    0.489E-01
DAV:  22    -0.914889227370E+03   -0.18154E-02   -0.19757E-02  2400   0.931E-01    0.508E-01
DAV:  23    -0.914889066959E+03    0.16041E-03   -0.52505E-03  2208   0.593E-01    0.414E-01
DAV:  24    -0.914888991951E+03    0.75008E-04   -0.25701E-03  1776   0.504E-01    0.166E-01
DAV:  25    -0.914889158217E+03   -0.16627E-03   -0.26477E-03  1936   0.339E-01    0.105E-01
DAV:  26    -0.914889197054E+03   -0.38836E-04   -0.44770E-04   936   0.197E-01
   1 F= -.91488920E+03 E0= -.91488899E+03  d E =-.407539E-03  mag=     1.0000

  free  energy   TOTEN  =      -914.88919705 eV
  energy  without entropy=     -914.88878951  energy(sigma->0) =     -914.88899328

 spin component 1
 k-point     1 :       0.2300   -0.2300    0.2500
  band No.  band energies     occupation
    376       4.8866      1.00000
    377       5.0392      1.00000
    378       5.0764      1.00000
    379       5.1787      1.00000
    380       5.2282      1.00000
    381       5.3262      1.00000
    382       5.7044      0.00000
    383       5.9168      0.00000
    384       6.1071      0.00000
    385       6.1819      0.00000
    386       6.2111      0.00000
    387       6.3215      0.00000
 spin component 2
 k-point     1 :       0.2300   -0.2300    0.2500
  band No.  band energies     occupation
    375       4.9424      1.00000
    376       4.9536      1.00000
    377       5.1636      1.00000
    378       5.2768      1.00000
    379       5.3673      1.00000
    380       5.5782      0.99502
    381       5.6511      0.00498
    382       5.7557      0.00000
    383       5.9086      0.00000
    384       6.0807      0.00000
    385       6.1796      0.00000
    386       6.1871      0.00000
```

This single point took 7 min of wall time on 16 CPU cores. Its potentials at the atoms were these, and are compared with those of the old charge's relaxed cell. Its atoms are O 1 to 48, P 49 to 50, V 51 to 52, Cu 53 to 88, As 89 to 94 and Ta 95.

```
       1 -75.3461       2 -75.3636       3 -75.2015       4 -75.5896       5 -75.4921
       6 -75.8489       7 -75.9997       8 -75.8946       9 -75.5870      10 -75.4730
      11 -75.9621      12 -75.1488      13 -74.7228      14 -73.9722      15 -74.5441
      16 -73.9917      17 -75.4069      18 -75.5355      19 -75.1835      20 -75.2787
      21 -75.4128      22 -75.6978      23 -75.4371      24 -75.5431      25 -73.0472
      26 -75.0801      27 -75.0655      28 -75.6619      29 -75.5880      30 -75.2761
      31 -75.9381      32 -75.3378      33 -75.1223      34 -73.0819      35 -75.8589
      36 -75.2823      37 -75.7142      38 -75.5599      39 -75.4462      40 -75.6215
      41 -75.1055      42 -75.0502      43 -75.3233      44 -75.1951      45 -75.2379
      46 -75.7704      47 -75.3192      48 -75.5315      49 -89.2876      50 -89.2851
      51 -54.6697      52 -54.6999      53 -70.7189      54 -71.2221      55 -70.9485
      56 -71.1007      57 -70.8549      58 -70.9179      59 -71.0911      60 -71.0502
      61 -71.0407      62 -71.2438      63 -70.8925      64 -70.8452      65 -71.3513
      66 -71.0343      67 -71.2575      68 -70.7148      69 -70.9007      70 -70.7934
      71 -70.9279      72 -70.7375      73 -70.7145      74 -70.9165      75 -70.2011
      76 -70.5352      77 -70.8763      78 -70.6641      79 -70.9982      80 -70.4940
      81 -70.5102      82 -70.7523      83 -70.5530      84 -70.9935      85 -70.6833
      86 -70.9547      87 -70.6526      88 -70.3363      89 -57.2461      90 -57.1909
      91 -57.0420      92 -57.2562      93 -56.7950      94 -56.8769      95 -45.0093
```

Here p = 1.204, and C = −0.065 V with a scatter of 0.033 V, so the correction is 1.862 − 0.2724 × (−1.796)² + 0.2724 × (−2.796)² − (−2.796)(−0.065) − (−1)(0.131) = +3.062 eV. Charge −4 then relaxes by (−914.8890 + (3.062)) − (−915.7682 + (2.764)) = 1.18 eV.

One of the two relaxation energies, before or after its correction, is next to nothing or negative, so no band's shape is worked out.

### The V-on-Cu antisite (+2/+1)

Among the native defects, the two relaxed states gave these values.

| State | E_defect − E_perfect (eV) | Far atoms' constant (V) | E_corr (eV) | E_f against the pure elements, at E_F = 0 (eV) |
|---|---|---|---|---|
| V-on-Cu antisite at +2 | −15.763 | 0.070 | 0.512 | −3.20 |
| V-on-Cu antisite at +1 | −10.506 | 0.023 | 0.140 | −2.70 |

At charge +2, with the atoms of charge +1, VASP ended with these iterations and levels, in eV.

```
       N       E                     dE             d eps       ncg     rms          rms(c)
...
DAV:  37    -0.100732847372E+04   -0.13175E-02   -0.26342E-03  1824   0.253E-01    0.310E-01
DAV:  38    -0.100732986492E+04   -0.13912E-02   -0.40940E-03  1952   0.295E-01    0.216E-01
DAV:  39    -0.100733067225E+04   -0.80733E-03   -0.35629E-03  2008   0.272E-01    0.342E-01
DAV:  40    -0.100733079014E+04   -0.11789E-03   -0.32713E-03  2160   0.210E-01    0.131E-01
DAV:  41    -0.100733108782E+04   -0.29768E-03   -0.45193E-04  1056   0.161E-01    0.104E-01
DAV:  42    -0.100733115383E+04   -0.66007E-04   -0.36081E-04   968   0.149E-01
   1 F= -.10073312E+04 E0= -.10073270E+04  d E =-.839219E-02  mag=     2.0000

  free  energy   TOTEN  =     -1007.33115383 eV
  energy  without entropy=    -1007.32276164  energy(sigma->0) =    -1007.32695773

 spin component 1
 k-point     1 :       0.2300   -0.2300    0.2500
  band No.  band energies     occupation
    379       4.9608      1.00000
    380       4.9833      1.00000
    381       4.9887      1.00000
    382       5.0456      1.00000
    383       5.1140      0.98392
    384       5.1318      0.81186
    385       5.1560      0.20422
    386       5.6432      0.00000
    387       5.9259      0.00000
    388       6.0884      0.00000
    389       6.2202      0.00000
    390       6.2587      0.00000
 spin component 2
 k-point     1 :       0.2300   -0.2300    0.2500
  band No.  band energies     occupation
    377       4.8771      1.00000
    378       4.9068      1.00000
    379       4.9433      1.00000
    380       4.9794      1.00000
    381       4.9996      1.00000
    382       5.0519      1.00000
    383       5.8629      0.00000
    384       6.0270      0.00000
    385       6.2053      0.00000
    386       6.3285      0.00000
    387       6.3690      0.00000
    388       6.4461      0.00000
```

This single point took 6 min of wall time on 16 CPU cores. Its potentials at the atoms were these, and are compared with those of the old charge's relaxed cell. Its atoms are O 1 to 48, P 49 to 50, V 51 to 53, Cu 54 to 88, As 89 to 94 and Ta 95 to 96.

```
       1 -75.1659       2 -75.1254       3 -75.1579       4 -75.2245       5 -75.1479
       6 -75.4824       7 -75.5118       8 -75.4400       9 -75.1277      10 -75.0878
      11 -75.5726      12 -74.9933      13 -75.3198      14 -75.1342      15 -75.2612
      16 -75.0742      17 -75.0657      18 -75.1438      19 -75.0061      20 -74.9478
      21 -75.0960      22 -75.3549      23 -75.2351      24 -75.2979      25 -74.8231
      26 -74.9567      27 -74.9359      28 -75.1850      29 -75.2850      30 -75.3974
      31 -75.5654      32 -75.4128      33 -75.1845      34 -74.8593      35 -75.4863
      36 -75.0130      37 -75.5610      38 -75.2392      39 -75.2507      40 -75.2269
      41 -75.0038      42 -75.1837      43 -74.9987      44 -75.1649      45 -75.1890
      46 -75.6251      47 -75.0533      48 -75.3669      49 -89.2231      50 -89.1608
      51 -54.6753      52 -52.1414      53 -54.5208      54 -70.6880      55 -70.8071
      56 -70.5603      57 -70.6855      58 -70.4800      59 -70.9395      60 -70.6772
      61 -71.2402      62 -70.9255      63 -70.4797      64 -70.3510      65 -71.2486
      66 -70.6701      67 -70.9636      68 -70.5886      69 -70.3780      70 -70.4766
      71 -70.5441      72 -70.6821      73 -70.5920      74 -70.8326      75 -70.3182
      76 -70.4612      77 -70.6672      78 -70.5895      79 -70.6785      80 -70.7371
      81 -70.5091      82 -70.3571      83 -70.7591      84 -70.8437      85 -70.6876
      86 -70.7040      87 -70.3749      88 -70.4602      89 -56.7109      90 -56.7038
      91 -56.6077      92 -56.7897      93 -56.6169      94 -56.7216      95 -44.4672
      96 -44.6739
```

Here p = −0.401, and C = 0.099 V with a scatter of 0.056 V, so the correction is 0.140 − 0.2724 × (0.599)² + 0.2724 × (1.599)² − (1.599)(0.099) − (+1)(0.023) = +0.557 eV. Charge +2 then relaxes by (−1007.3270 + (0.557)) − (−1007.3854 + (0.512)) = 0.10 eV. At these atoms the hole is spread widely enough to count as a band's, so the defect's own relaxation energy may be larger than this.

At charge +1, with the atoms of charge +2, VASP ended with these iterations and levels, in eV.

```
       N       E                     dE             d eps       ncg     rms          rms(c)
...
DAV:  23    -0.100202033016E+04   -0.74931E-02   -0.24632E-02  2576   0.136E+00    0.116E+00
DAV:  24    -0.100202765066E+04   -0.73205E-02   -0.35842E-02  2904   0.117E+00    0.601E-01
DAV:  25    -0.100202925608E+04   -0.16054E-02   -0.14268E-02  2600   0.952E-01    0.434E-01
DAV:  26    -0.100203065932E+04   -0.14032E-02   -0.91536E-03  2608   0.825E-01    0.279E-01
DAV:  27    -0.100203140700E+04   -0.74767E-03   -0.45770E-03  2392   0.480E-01    0.214E-01
DAV:  28    -0.100203147036E+04   -0.63366E-04   -0.14932E-03  1464   0.336E-01
   1 F= -.10020315E+04 E0= -.10020315E+04  d E =-.123119E-12  mag=     3.0000

  free  energy   TOTEN  =     -1002.03147036 eV
  energy  without entropy=    -1002.03147036  energy(sigma->0) =    -1002.03147036

 spin component 1
 k-point     1 :       0.2300   -0.2300    0.2500
  band No.  band energies     occupation
    380       5.0507      1.00000
    381       5.0997      1.00000
    382       5.1201      1.00000
    383       5.1529      1.00000
    384       5.2489      1.00000
    385       5.4969      1.00000
    386       5.8545      0.00000
    387       5.9560      0.00000
    388       6.1570      0.00000
    389       6.2420      0.00000
    390       6.3335      0.00000
    391       6.3985      0.00000
 spin component 2
 k-point     1 :       0.2300   -0.2300    0.2500
  band No.  band energies     occupation
    377       4.9656      1.00000
    378       4.9759      1.00000
    379       5.0181      1.00000
    380       5.0706      1.00000
    381       5.1111      1.00000
    382       5.1665      1.00000
    383       5.9228      0.00000
    384       6.0802      0.00000
    385       6.2533      0.00000
    386       6.3898      0.00000
    387       6.4438      0.00000
    388       6.4861      0.00000
```

This single point took 5 min of wall time on 16 CPU cores. Its potentials at the atoms were these, and are compared with those of the old charge's relaxed cell. Its atoms are O 1 to 48, P 49 to 50, V 51 to 53, Cu 54 to 88, As 89 to 94 and Ta 95 to 96.

```
       1 -75.0028       2 -75.1416       3 -74.9536       4 -75.2632       5 -75.2203
       6 -75.5178       7 -75.5640       8 -75.4902       9 -75.0929      10 -75.0007
      11 -75.5954      12 -75.0288      13 -75.3136      14 -75.1753      15 -75.2821
      16 -75.1395      17 -75.1053      18 -75.1381      19 -74.9628      20 -74.9830
      21 -75.0632      22 -75.3912      23 -75.1628      24 -75.2698      25 -74.8776
      26 -75.0319      27 -74.9345      28 -75.2272      29 -75.2706      30 -75.4325
      31 -75.6028      32 -75.4511      33 -75.1984      34 -74.9130      35 -75.5580
      36 -74.9907      37 -75.4377      38 -75.2215      39 -75.2159      40 -75.2328
      41 -75.0544      42 -75.1537      43 -75.0236      44 -75.0838      45 -75.0965
      46 -75.4807      47 -75.0886      48 -75.3625      49 -89.2437      50 -89.1635
      51 -54.5529      52 -51.4636      53 -54.5076      54 -70.5081      55 -70.7920
      56 -70.4778      57 -70.7237      58 -70.4723      59 -70.8557      60 -70.4574
      61 -71.1721      62 -70.9177      63 -70.4478      64 -70.3861      65 -71.1107
      66 -70.6962      67 -70.7961      68 -70.4773      69 -70.3615      70 -70.3108
      71 -70.5261      72 -70.7191      73 -70.4339      74 -70.7254      75 -70.2896
      76 -70.4594      77 -70.6750      78 -70.4741      79 -70.6693      80 -70.7681
      81 -70.4201      82 -70.3680      83 -70.7747      84 -70.7951      85 -70.7074
      86 -70.4891      87 -70.3407      88 -70.3354      89 -56.7884      90 -56.7564
      91 -56.6202      92 -56.8266      93 -56.6841      94 -56.7084      95 -44.5103
      96 -44.6427
```

Here p = −0.802, and C = −0.076 V with a scatter of 0.049 V, so the correction is 0.512 − 0.2724 × (1.198)² + 0.2724 × (0.198)² − (0.198)(−0.076) − (−1)(0.070) = +0.217 eV. Charge +1 then relaxes by (−1002.0315 + (0.217)) − (−1002.1289 + (0.140)) = 0.17 eV.

The level is the difference of the two formation energies, −2.70 − (−3.20) = 0.50 eV above the valence band. A carrier spread out at the other charge's atoms, so the marked energies may be only bounds, with no band shape.

| The carrier comes from or goes to the | Zero-phonon line (eV) | Absorption (eV) | Emission (eV) | Width at 300 K (eV) |
|---|---|---|---|---|
| conduction band | 1.59 − 0.50 = 1.09 | 1.09 + 0.10 = 1.19 ± 0.10 or more | 1.09 − 0.17 = 0.91 ± 0.07 |  |
| valence band | 0.50 | 0.50 + 0.17 = 0.68 ± 0.07 | 0.50 − 0.10 = 0.40 ± 0.10 or less |  |

### The V-on-Cu antisite (+1/0)

Among the native defects, the two relaxed states gave these values.

| State | E_defect − E_perfect (eV) | Far atoms' constant (V) | E_corr (eV) | E_f against the pure elements, at E_F = 0 (eV) |
|---|---|---|---|---|
| V-on-Cu antisite at +1 | −10.506 | 0.023 | 0.140 | −2.70 |
| V-on-Cu antisite at 0 | −4.746 | 0.000 | 0.000 | −1.47 |

At charge +1, with the atoms of charge 0, VASP ended with these iterations and levels, in eV.

```
       N       E                     dE             d eps       ncg     rms          rms(c)
...
DAV:  26    -0.100178048373E+04   -0.37065E-03   -0.25147E-03  1408   0.180E-01    0.437E-01
DAV:  27    -0.100178079550E+04   -0.31177E-03   -0.11117E-03  1032   0.114E-01    0.477E-01
DAV:  28    -0.100178162164E+04   -0.82615E-03   -0.59875E-04  1104   0.144E-01    0.374E-01
DAV:  29    -0.100178243594E+04   -0.81429E-03   -0.91608E-03  2656   0.471E-01    0.125E-01
DAV:  30    -0.100178267053E+04   -0.23459E-03   -0.11899E-03  1488   0.270E-01    0.735E-02
DAV:  31    -0.100178266055E+04    0.99850E-05   -0.71614E-04   968   0.182E-01
   1 F= -.10017827E+04 E0= -.10017827E+04  d E =-.430357E-15  mag=     3.0000

  free  energy   TOTEN  =     -1001.78266055 eV
  energy  without entropy=    -1001.78266055  energy(sigma->0) =    -1001.78266055

 spin component 1
 k-point     1 :       0.2300   -0.2300    0.2500
  band No.  band energies     occupation
    380       5.0096      1.00000
    381       5.0452      1.00000
    382       5.0866      1.00000
    383       5.1308      1.00000
    384       5.1603      1.00000
    385       5.2333      1.00000
    386       5.5065      0.00000
    387       5.6984      0.00000
    388       5.9865      0.00000
    389       6.0529      0.00000
    390       6.2269      0.00000
    391       6.3629      0.00000
 spin component 2
 k-point     1 :       0.2300   -0.2300    0.2500
  band No.  band energies     occupation
    377       4.9684      1.00000
    378       4.9806      1.00000
    379       5.0295      1.00000
    380       5.0895      1.00000
    381       5.1322      1.00000
    382       5.1560      1.00000
    383       5.9131      0.00000
    384       6.0929      0.00000
    385       6.2659      0.00000
    386       6.3250      0.00000
    387       6.3668      0.00000
    388       6.4753      0.00000
```

This single point took 7 min of wall time on 16 CPU cores. Its potentials at the atoms were these, and are compared with those of the old charge's relaxed cell. Its atoms are O 1 to 48, P 49 to 50, V 51 to 53, Cu 54 to 88, As 89 to 94 and Ta 95 to 96.

```
       1 -75.1999       2 -75.0668       3 -75.2622       4 -75.2376       5 -75.1554
       6 -75.4744       7 -75.4949       8 -75.4695       9 -75.0856      10 -74.9560
      11 -75.5621      12 -75.0047      13 -75.3004      14 -75.1397      15 -75.2553
      16 -75.0883      17 -75.0392      18 -75.1050      19 -74.9645      20 -74.9507
      21 -75.0453      22 -75.3309      23 -75.1904      24 -75.2425      25 -74.8091
      26 -74.9750      27 -74.9008      28 -75.1937      29 -75.2161      30 -75.4242
      31 -75.5468      32 -75.4176      33 -75.1812      34 -74.8659      35 -75.4922
      36 -75.0048      37 -75.7137      38 -75.1128      39 -75.1787      40 -75.1546
      41 -75.0712      42 -75.1699      43 -74.9934      44 -75.1374      45 -75.1552
      46 -75.7338      47 -75.0136      48 -75.3292      49 -89.2670      50 -89.1425
      51 -54.6284      52 -52.5160      53 -54.4384      54 -70.5980      55 -70.8186
      56 -70.5319      57 -70.6605      58 -70.5565      59 -70.8962      60 -70.4572
      61 -70.9609      62 -70.9285      63 -70.4321      64 -70.3007      65 -71.0513
      66 -70.6345      67 -70.9015      68 -70.4649      69 -70.3669      70 -70.3176
      71 -70.4896      72 -70.6840      73 -70.4514      74 -70.8766      75 -70.2511
      76 -70.4051      77 -70.6337      78 -70.4750      79 -70.6126      80 -70.7608
      81 -70.5420      82 -70.3662      83 -70.7977      84 -70.9007      85 -70.7108
      86 -70.5355      87 -70.3263      88 -70.4417      89 -56.7324      90 -56.7161
      91 -56.5953      92 -56.7966      93 -56.6624      94 -56.7511      95 -44.4641
      96 -44.6167
```

Here p = 0.000, and C = 0.047 V with a scatter of 0.039 V, so the correction is 0.000 − 0.2724 × (0.000)² + 0.2724 × (1.000)² − (1.000)(0.047) − (+1)(0.000) = +0.225 eV. Charge +1 then relaxes by (−1001.7827 + (0.225)) − (−1002.1289 + (0.140)) = 0.43 eV.

At charge 0, with the atoms of charge +1, VASP ended with these iterations and levels, in eV.

```
       N       E                     dE             d eps       ncg     rms          rms(c)
...
DAV:  37    -0.996308709875E+03   -0.49364E-03   -0.35775E-03  2000   0.257E-01    0.407E-01
DAV:  38    -0.996309157862E+03   -0.44799E-03   -0.21921E-03  1760   0.187E-01    0.322E-01
DAV:  39    -0.996309485324E+03   -0.32746E-03   -0.23588E-03  1584   0.251E-01    0.281E-01
DAV:  40    -0.996309765717E+03   -0.28039E-03   -0.37613E-03  1824   0.208E-01    0.333E-01
DAV:  41    -0.996310050119E+03   -0.28440E-03   -0.14509E-03  1296   0.152E-01    0.351E-01
DAV:  42    -0.996309959762E+03    0.90358E-04   -0.10181E-03  1296   0.119E-01
   1 F= -.99630996E+03 E0= -.99630996E+03  d E =-.200973E-05  mag=     4.0000

  free  energy   TOTEN  =      -996.30995976 eV
  energy  without entropy=     -996.30995775  energy(sigma->0) =     -996.30995876

 spin component 1
 k-point     1 :       0.2300   -0.2300    0.2500
  band No.  band energies     occupation
    381       5.1149      1.00000
    382       5.1603      1.00000
    383       5.4592      1.00000
    384       5.4671      1.00000
    385       5.6524      1.00000
    386       5.8254      0.99998
    387       5.9429      0.00002
    388       6.1386      0.00000
    389       6.2374      0.00000
    390       6.3909      0.00000
    391       6.4135      0.00000
    392       6.5027      0.00000
 spin component 2
 k-point     1 :       0.2300   -0.2300    0.2500
  band No.  band energies     occupation
    377       4.9823      1.00000
    378       5.0016      1.00000
    379       5.0273      1.00000
    380       5.0809      1.00000
    381       5.1264      1.00000
    382       5.1686      1.00000
    383       5.9652      0.00000
    384       6.1959      0.00000
    385       6.4206      0.00000
    386       6.4908      0.00000
    387       6.5096      0.00000
    388       6.7092      0.00000
```

This single point took 11 min of wall time on 16 CPU cores. Its potentials at the atoms were these, and are compared with those of the old charge's relaxed cell. Its atoms are O 1 to 48, P 49 to 50, V 51 to 53, Cu 54 to 88, As 89 to 94 and Ta 95 to 96.

```
       1 -74.9908       2 -75.0413       3 -74.8266       4 -75.2208       5 -75.2337
       6 -75.4475       7 -75.5979       8 -75.4650       9 -75.1366      10 -74.9765
      11 -75.5098      12 -75.0612      13 -75.3849      14 -75.1761      15 -75.2575
      16 -75.1744      17 -75.0915      18 -75.1700      19 -75.0157      20 -74.9868
      21 -75.1130      22 -75.4321      23 -74.9607      24 -75.2866      25 -74.9139
      26 -75.0655      27 -74.9767      28 -75.2622      29 -75.1823      30 -75.4993
      31 -75.5561      32 -75.4660      33 -75.1559      34 -74.9348      35 -75.6019
      36 -75.0484      37 -75.3664      38 -75.1496      39 -75.2541      40 -75.1909
      41 -75.0840      42 -75.1970      43 -75.0193      44 -74.8645      45 -74.9094
      46 -75.4005      47 -75.1047      48 -75.3570      49 -89.2447      50 -89.2344
      51 -54.1321      52 -50.8856      53 -54.4684      54 -70.5218      55 -70.7564
      56 -70.5130      57 -70.7258      58 -70.3990      59 -70.7166      60 -70.4522
      61 -70.8659      62 -70.8843      63 -70.4345      64 -70.3622      65 -70.9044
      66 -70.7088      67 -70.7310      68 -70.5210      69 -70.3345      70 -70.3242
      71 -70.5482      72 -70.7320      73 -70.4799      74 -70.7072      75 -70.3421
      76 -70.4489      77 -70.7264      78 -70.5057      79 -70.7065      80 -70.7873
      81 -70.4222      82 -70.3455      83 -70.7908      84 -70.7264      85 -70.7602
      86 -70.4844      87 -70.3812      88 -70.2865      89 -56.8316      90 -56.7157
      91 -56.6611      92 -56.7699      93 -56.7381      94 -56.6921      95 -44.5373
      96 -44.5863
```

Here p = −0.401, and C = −0.069 V with a scatter of 0.043 V, so the correction is 0.140 − 0.2724 × (0.599)² + 0.2724 × (−0.401)² − (−0.401)(−0.069) − (−1)(0.023) = +0.081 eV. Charge 0 then relaxes by (−996.3100 + (0.081)) − (−996.3684 + (0.000)) = 0.14 eV.

The level is the difference of the two formation energies, −1.47 − (−2.70) = 1.24 eV above the valence band. Between the two relaxed structures the atoms move by ΔQ = √(Σ m Δr²) = 1.92 amu^½ Å, and the furthest by 0.09 Å. ΔQ counts only the supercell's atoms, so the frequency takes the relaxation energies E′ before any correction, 0.346 eV at charge +1 and 0.058 eV at 0. Taking that one coordinate as harmonic, ħω = ħ√(2E′)/ΔQ is then 28.0 and 11.5 meV. The Huang–Rhys factors, the corrected energies over those, are 15.4 and 12.1. An emission band's width is √(8 ln 2) S_g ħω_g √(coth(ħω_e/2kT)/S_e), where g is the state that it ends in and e the one that it starts from.

| The carrier comes from or goes to the | Zero-phonon line (eV) | Absorption (eV) | Emission (eV) | Width at 300 K (eV) |
|---|---|---|---|---|
| conduction band | 1.59 − 1.24 = 0.35 | 0.35 + 0.43 = 0.78 ± 0.04 | 0.35 − 0.14 = 0.21 ± 0.05 | 0.12 |
| valence band | 1.24 | 1.24 + 0.14 = 1.38 ± 0.05 | 1.24 − 0.43 = 0.80 ± 0.04 | 0.62 |

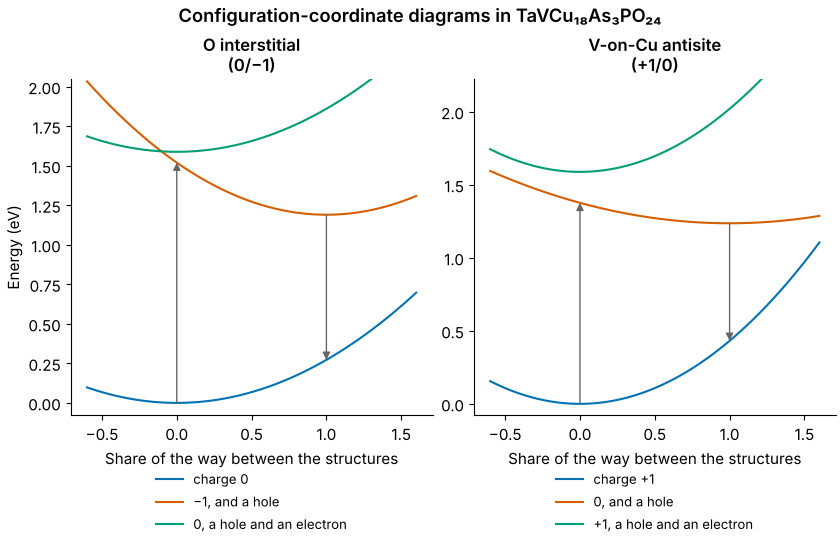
For two transitions that have a band shape, each charge state's energy along the straight line between the two relaxed structures, drawn as a parabola through its two calculated points. The arrow up is absorption of an electron from the valence band into the defect, and any arrow down is emission as a hole is caught. The green curve is the blue one raised by the gap.

### Limits

Only two points fix each parabola, so a large change of structure is described roughly. No transition's strength was calculated, nor the rate at which it would pass without light, so these are where bands would lie and not how bright they would be. An absorption above the gap would be hidden by the crystal's own. The error bars leave out the cell's size and the functional.
